# Simulated properties of Zn4HI7, polymorph S2

The nominal charges in Zn4HI7 are Zn +2, H -1 and I -1. A structure search gave the polymorphs and their orderings their names. “The learned potential” is the interatomic potential of that search. These logs supplement a report on the compound, whose other calculations supply the inputs that aren't derived here.

S2, an ordered state, as relaxed in r²SCAN+rVV10 with no U, in fractional coordinates:
P1; a 4.216, b 4.282, c 44.093, α 90.0, β 87.3, γ 90.0
Zn 0.294 0.238 0.631
Zn 0.651 0.733 0.907
Zn 0.724 0.738 0.768
Zn 0.086 0.368 0.042
Zn 0.066 0.868 0.080
Zn 0.930 0.736 0.354
Zn 0.000 0.736 0.215
Zn 0.367 0.239 0.492
H 0.083 0.747 0.044
H 0.069 0.247 0.078
I 0.206 0.736 0.804
I 0.349 0.739 0.528
I 0.741 0.238 0.733
I 0.602 0.214 0.010
I 0.134 0.730 0.943
I 0.275 0.738 0.667
I 0.811 0.238 0.596
I 0.670 0.233 0.872
I 0.483 0.737 0.251
I 0.018 0.237 0.180
I 0.884 0.238 0.456
I 0.413 0.737 0.390
I 0.550 0.711 0.112
I 0.950 0.237 0.319
Zn has 4 H/I at 1.63–2.64 Å (uncounted ones from 2.66).
By those neighbours, the Zn polyhedra share corners with one another and form sheets. All the bonds between cations and anions together form sheets.

A calculation below may use another cell or other axes, or relax the structure again.

## Thermal expansion and heat capacity of polymorph S2

The phonons here are calculated in the learned interatomic potential that was used for the structure search.

A harmonic crystal doesn't expand. A real one does because its frequencies change with strain, so that straining it can lower the phonons' free energy at the cost of some elastic energy. Two routes are taken. The first expands to first order about the static structure, which gives every direction. The second finds the least of the free energy over several volumes, which also gives the bulk modulus against temperature, but it keeps the static shape of the cell at each volume. Neither includes the change of frequency that the phonons' own amplitudes bring.

### Polymorph S2

The structure (P1, 24 atoms) was taken from DFT and relaxed again in the learned potential, since phonons need a structure at rest in the forces that are used. Its volume went from 33.137 to 32.440 Å³ per atom, a change of −2.1%, and the furthest that an atom moved within the cell was 0.061 Å. The conventional cell is then a = 4.137, b = 4.213 and c = 44.722 Å, with α = 90.0°, β = 87.3° and γ = 90.0°.

The force constants come from moving each of the 24 atoms of the primitive cell by ±0.02 Å along three axes, in a supercell of 480 atoms whose shortest repeat is 18.6 Å. On a mesh of 20×20×2 wave vectors, which avoids Γ, the frequencies reach 53.98 THz and average 5.59 THz. As interpolated, the lowest is imaginary, at 0.06i THz, and the 0.04% of the modes that are imaginary or under 0.1 THz are left out of every sum.



The mesh's modes are spread as follows, per atom of the crystal. Each mode is divided among the elements by their shares of its kinetic energy.

| Frequency (THz) | All | H | Zn | I |
| --- | --- | --- | --- | --- |
| 0.00 to 1.80 | 1.0426 | 0.0007 | 0.1989 | 0.8430 |
| 1.80 to 3.60 | 0.6005 | 0.0005 | 0.1355 | 0.4645 |
| 3.60 to 5.40 | 0.7251 | 0.0006 | 0.3819 | 0.3426 |
| 5.40 to 7.20 | 0.3811 | 0.0006 | 0.2816 | 0.0989 |
| 10.80 to 12.60 | 0.0327 | 0.0325 | 0.0001 | 0.0001 |
| 12.60 to 14.40 | 0.0204 | 0.0203 | 0.0000 | 0.0001 |
| 14.40 to 16.20 | 0.0279 | 0.0277 | 0.0001 | 0.0002 |
| 16.20 to 17.99 | 0.0023 | 0.0023 | 0.0000 | 0.0000 |
| 34.19 to 35.99 | 0.0746 | 0.0734 | 0.0012 | 0.0000 |
| 35.99 to 37.79 | 0.0087 | 0.0086 | 0.0002 | 0.0000 |
| 46.79 to 48.59 | 0.0025 | 0.0025 | 0.0000 | 0.0000 |
| 48.59 to 50.38 | 0.0179 | 0.0178 | 0.0001 | 0.0000 |
| 50.38 to 52.18 | 0.0190 | 0.0188 | 0.0001 | 0.0000 |
| 52.18 to 53.98 | 0.0440 | 0.0437 | 0.0002 | 0.0000 |

#### Heat capacity and entropy

With x = hν/kT, a mode adds k·x²eˣ/(eˣ − 1)² to the heat capacity, k[x/(eˣ − 1) − ln(1 − e⁻ˣ)] to the entropy, and hν/2 + kT ln(1 − e⁻ˣ) to the free energy. These are averaged over the mesh, and given per atom. The mean square frequency is 125.83 THz², which corresponds to a Debye temperature of (h/k)·√(5⟨ν²⟩/3) = 695 K.

| T (K) | Free energy (meV) | Energy (meV) | Entropy (k) | Cv (k) | Cv (J/(g K)) |
| --- | --- | --- | --- | --- | --- |
| 0 | 34.68 | 34.68 | 0.0000 | 0.0000 | 0.0000 |
| 30 | 34.17 | 35.70 | 0.5927 | 0.9782 | 0.0848 |
| 40 | 33.52 | 36.68 | 0.9166 | 1.2774 | 0.1107 |
| 50 | 32.59 | 37.89 | 1.2291 | 1.5249 | 0.1322 |
| 75 | 29.16 | 41.69 | 1.9396 | 1.9729 | 0.1710 |
| 100 | 24.31 | 46.26 | 2.5472 | 2.2412 | 0.1943 |
| 125 | 18.25 | 51.28 | 3.0663 | 2.4049 | 0.2085 |
| 150 | 11.15 | 56.58 | 3.5148 | 2.5105 | 0.2176 |
| 200 | −5.66 | 67.69 | 4.2558 | 2.6336 | 0.2283 |
| 250 | −25.32 | 79.20 | 4.8514 | 2.7018 | 0.2342 |
| 300 | −47.32 | 90.94 | 5.3482 | 2.7460 | 0.2381 |
| 350 | −71.31 | 102.84 | 5.7740 | 2.7784 | 0.2409 |
| 400 | −97.00 | 114.87 | 6.1468 | 2.8043 | 0.2431 |
| 450 | −124.22 | 127.00 | 6.4784 | 2.8259 | 0.2450 |
| 500 | −152.78 | 139.22 | 6.7771 | 2.8444 | 0.2466 |
| 600 | −213.49 | 163.86 | 7.2984 | 2.8743 | 0.2492 |
| 700 | −278.35 | 188.74 | 7.7433 | 2.8973 | 0.2512 |
| 800 | −346.78 | 213.78 | 8.1314 | 2.9150 | 0.2527 |
| 900 | −418.37 | 238.96 | 8.4756 | 2.9288 | 0.2539 |
| 1000 | −492.76 | 264.25 | 8.7847 | 2.9397 | 0.2549 |

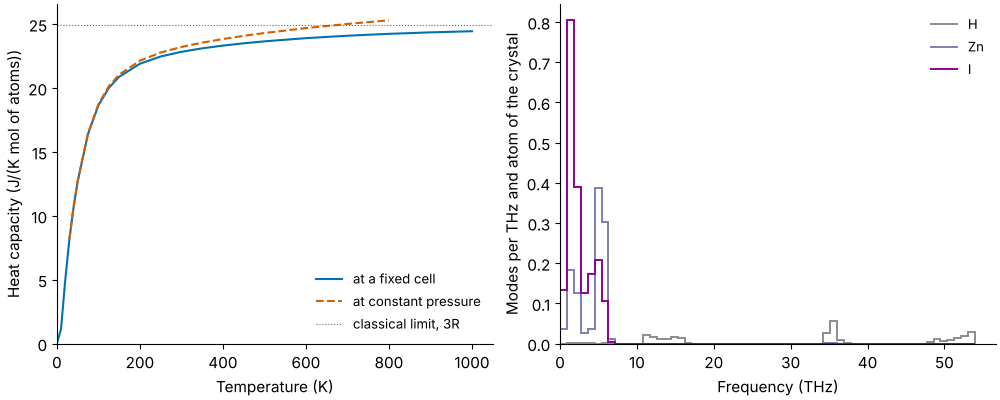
The lattice's heat capacity in S2 (left), and the density of the phonons from which it comes, divided among the elements by their shares of each mode's kinetic energy (right). The curve at constant pressure ends before the strain from warming passes 1.7% in the mean or 3% in one direction.

#### Stiffness

The cell was strained by ±0.6% in each of the six Voigt directions, with shears as engineering strains, and its atoms were relaxed each time. x, y and z are the Cartesian axes in which the conventional cell's unit vectors are a = (−1.000, 0.000, 0.000), b = (0.000, 1.000, 0.000), c = (−0.046, 0.001, −0.999). Stresses are in GPa, and positive in tension.

| Strain | xx | yy | zz | yz | xz | xy | Energy (meV/atom) | Largest shift (Å) |
| --- | --- | --- | --- | --- | --- | --- | --- | --- |
| +xx | 0.298 | 0.020 | 0.062 | 0.000 | 0.000 | 0.000 | 0.182 | 0.012 |
| −xx | −0.310 | −0.021 | −0.065 | 0.000 | 0.000 | 0.000 | 0.187 | 0.012 |
| +yy | 0.020 | 0.267 | 0.057 | 0.000 | 0.000 | 0.000 | 0.163 | 0.007 |
| −yy | −0.021 | −0.278 | −0.060 | 0.000 | 0.000 | 0.000 | 0.168 | 0.007 |
| +zz | 0.061 | 0.056 | 0.107 | 0.000 | 0.000 | 0.000 | 0.066 | 0.009 |
| −zz | −0.067 | −0.061 | −0.115 | −0.001 | 0.000 | 0.000 | 0.069 | 0.008 |
| +yz | −0.001 | −0.001 | −0.001 | 0.053 | 0.000 | 0.000 | 0.032 | 0.011 |
| −yz | −0.001 | −0.001 | −0.003 | −0.053 | 0.000 | 0.000 | 0.032 | 0.011 |
| +xz | −0.001 | −0.001 | −0.002 | 0.000 | 0.055 | 0.000 | 0.033 | 0.014 |
| −xz | −0.001 | −0.001 | −0.002 | 0.000 | −0.055 | 0.000 | 0.033 | 0.014 |
| +xy | 0.000 | 0.000 | −0.001 | 0.000 | 0.000 | 0.031 | 0.020 | 0.003 |
| −xy | 0.000 | 0.000 | −0.001 | 0.000 | 0.000 | −0.031 | 0.020 | 0.003 |

Each column of the stiffness is the difference between two such stresses over 0.012. So C₁₁ = (0.298 − (−0.310))/0.012 = 50.6 GPa. Making the matrix symmetric and giving it the relaxed structure's symmetry changes no entry by more than 0.1 GPa.

| C (GPa) | xx | yy | zz | yz | xz | xy |
| --- | --- | --- | --- | --- | --- | --- |
| xx | 50.6 | 3.4 | 10.6 | 0.0 | 0.0 | 0.0 |
| yy | 3.4 | 45.4 | 9.8 | 0.0 | 0.0 | 0.0 |
| zz | 10.6 | 9.8 | 18.5 | 0.1 | 0.0 | 0.0 |
| yz | 0.0 | 0.0 | 0.1 | 8.9 | 0.0 | 0.0 |
| xz | 0.0 | 0.0 | 0.0 | 0.0 | 9.2 | 0.0 |
| xy | 0.0 | 0.0 | 0.0 | 0.0 | 0.0 | 5.1 |

Its least eigenvalue is 5.1 GPa, so it resists every strain. Its inverse is the compliance S, and one over the sum of S's upper left nine entries is the static bulk modulus under even pressure, 15.6 GPa.

#### Grüneisen parameters

The force constants were calculated again in each of the twelve strained cells. A mode with eigenvector e and angular frequency ω then has γᵢ = −⟨e|∂D/∂εᵢ|e⟩/(2ω²) = −∂ln ω/∂εᵢ, where D is the dynamical matrix, and its volume parameter is the mean of γ along x, y and z. The optical modes at Γ are these. Each tensor is given the relaxed structure's symmetry, since a supercell can have less. Modes within 0.005 THz share their mean. No separate long-range electric term is added to the phonons, so the splitting of longitudinal from transverse optical modes is missing at Γ and rough near it.

| Mode | THz | Mostly | γ xx | γ yy | γ zz | γ volume |
| --- | --- | --- | --- | --- | --- | --- |
| 4 | 0.28 | I 75% | 2.94 | 2.62 | 6.57 | 4.04 |
| 5 | 0.28 | I 75% | 2.94 | 2.62 | 6.57 | 4.04 |
| 6 | 0.31 | I 79% | 3.39 | 2.22 | 6.55 | 4.05 |
| 7 | 0.32 | I 79% | 2.33 | 3.21 | 6.47 | 4.00 |
| 8 | 0.42 | I 75% | 4.02 | 3.29 | 5.65 | 4.32 |
| 9 | 0.43 | I 79% | 4.02 | 3.29 | 5.65 | 4.32 |
| 10 | 0.54 | I 77% | 3.45 | 2.78 | 7.15 | 4.46 |
| 11 | 0.55 | I 76% | 3.45 | 2.78 | 7.15 | 4.46 |
| 12 | 0.55 | I 77% | 3.45 | 2.78 | 7.15 | 4.46 |
| 13 | 0.56 | I 76% | 2.51 | 3.09 | 6.77 | 4.12 |
| 14 | 0.68 | I 74% | 4.05 | 2.82 | 7.74 | 4.87 |
| 15 | 0.72 | I 75% | 2.67 | 3.55 | 7.31 | 4.51 |
| 16 | 0.74 | I 80% | 2.69 | 3.52 | 7.45 | 4.55 |
| 17 | 0.76 | I 81% | 3.81 | 2.19 | 7.36 | 4.45 |
| 18 | 0.79 | I 76% | 3.73 | 3.39 | 6.42 | 4.52 |
| 19 | 0.79 | I 78% | 3.92 | 3.49 | 6.28 | 4.56 |
| 20 | 1.00 | I 75% | 4.13 | 3.59 | 6.66 | 4.79 |
| 21 | 1.03 | I 79% | 3.88 | 3.59 | 6.53 | 4.67 |
| 22 | 1.31 | I 82% | −1.03 | −0.65 | −0.48 | −0.72 |
| 23 | 1.32 | I 83% | −0.73 | −0.60 | −0.49 | −0.60 |
| 24 | 1.32 | I 83% | −0.73 | −0.60 | −0.49 | −0.60 |
| 25 | 1.33 | I 79% | −0.52 | −0.89 | −0.46 | −0.62 |
| 26 | 1.36 | I 80% | −0.43 | −0.38 | 0.12 | −0.23 |
| 27 | 1.36 | I 81% | −0.43 | −0.38 | 0.12 | −0.23 |
| 28 | 1.37 | I 82% | −0.43 | −0.38 | 0.12 | −0.23 |
| 29 | 1.37 | I 80% | −0.43 | −0.38 | 0.12 | −0.23 |
| 30 | 1.40 | I 79% | −0.26 | −0.24 | 0.46 | −0.01 |
| 31 | 1.40 | I 79% | −0.26 | −0.24 | 0.46 | −0.01 |
| 32 | 1.44 | I 84% | −0.13 | −0.16 | 0.70 | 0.14 |
| 33 | 1.44 | I 83% | −0.13 | −0.16 | 0.70 | 0.14 |
| 34 | 1.46 | I 61% | 0.53 | 0.07 | 0.82 | 0.47 |
| 35 | 1.48 | I 95% | 0.83 | 0.75 | 1.64 | 1.07 |
| 36 | 1.82 | I 70% | 1.12 | 1.31 | 1.01 | 1.15 |
| 37 | 2.51 | Zn 54% | 0.14 | 0.31 | 0.72 | 0.39 |
| 38 | 3.38 | I 100% | 0.77 | 0.88 | 0.32 | 0.66 |
| 39 | 3.40 | I 100% | 0.85 | 0.92 | 0.45 | 0.74 |
| 40 | 3.44 | I 100% | 0.91 | 0.98 | 0.59 | 0.82 |
| 41 | 3.48 | I 100% | 0.98 | 1.04 | 0.72 | 0.91 |
| 42 | 3.51 | I 100% | 1.03 | 1.09 | 0.86 | 0.99 |
| 43 | 3.54 | I 100% | 1.05 | 1.13 | 0.92 | 1.03 |
| 44 | 4.13 | Zn 86% | 0.18 | −0.37 | 0.29 | 0.03 |
| 45 | 4.55 | Zn 60% | 0.35 | 1.76 | 0.79 | 0.97 |
| 46 | 4.56 | Zn 60% | 0.30 | 1.76 | 0.78 | 0.95 |
| 47 | 4.56 | Zn 60% | 0.30 | 1.76 | 0.78 | 0.95 |
| 48 | 4.57 | Zn 60% | 0.31 | 1.73 | 0.79 | 0.94 |
| 49 | 4.57 | Zn 61% | 0.31 | 1.73 | 0.79 | 0.94 |
| 50 | 4.65 | Zn 58% | 1.31 | 0.27 | 0.67 | 0.75 |
| 51 | 4.67 | Zn 61% | 1.21 | 0.50 | 0.78 | 0.83 |
| 52 | 4.67 | Zn 61% | 1.21 | 0.50 | 0.78 | 0.83 |
| 53 | 4.67 | Zn 61% | 1.21 | 0.50 | 0.78 | 0.83 |
| 54 | 4.68 | Zn 61% | 1.21 | 0.50 | 0.78 | 0.83 |
| 55 | 4.68 | Zn 59% | 1.21 | 0.50 | 0.78 | 0.83 |
| 56 | 4.71 | Zn 62% | 1.31 | 0.44 | 0.67 | 0.81 |
| 57 | 4.77 | Zn 59% | 1.35 | 0.33 | 0.92 | 0.86 |
| 58 | 4.80 | Zn 62% | 1.27 | 0.69 | 0.73 | 0.90 |
| 59 | 5.56 | Zn 74% | 1.25 | 0.11 | 0.31 | 0.56 |
| 60 | 5.81 | Zn 78% | 1.15 | 0.64 | 0.08 | 0.62 |
| 61 | 6.18 | Zn 79% | 1.01 | 0.90 | 0.07 | 0.66 |
| 62 | 6.50 | Zn 79% | 0.92 | 0.99 | 0.20 | 0.70 |
| 63 | 6.51 | Zn 79% | 0.99 | 0.99 | 0.25 | 0.74 |
| 64 | 6.52 | Zn 79% | 0.99 | 0.94 | 0.20 | 0.71 |
| 65 | 6.52 | Zn 79% | 0.99 | 0.94 | 0.20 | 0.71 |
| 66 | 6.52 | Zn 79% | 0.99 | 0.94 | 0.20 | 0.71 |
| 67 | 11.19 | H 99% | −1.79 | −1.92 | 1.09 | −0.87 |
| 68 | 15.16 | H 99% | −0.71 | 0.21 | −0.03 | −0.18 |
| 69 | 34.44 | H 99% | 0.22 | 0.53 | 0.56 | 0.44 |
| 70 | 37.11 | H 98% | 0.18 | 0.49 | 0.22 | 0.30 |
| 71 | 48.50 | H 99% | 0.34 | −0.23 | 0.12 | 0.08 |
| 72 | 53.99 | H 99% | 0.28 | 0.05 | −0.05 | 0.09 |

Over the whole mesh, with the branches numbered by frequency at each wave vector:

| Branch | Range (THz) | Mean γ | Its standard deviation | Heat capacity at 300 K (k) | Mostly |
| --- | --- | --- | --- | --- | --- |
| 1 | 0.06i to 1.38 | 1.23 | 1.45 | 0.971 | I 80% |
| 2 | 0.16 to 1.43 | 1.48 | 1.18 | 0.998 | I 81% |
| 3 | 0.20 to 1.60 | 1.37 | 0.91 | 0.998 | I 80% |
| 4 | 0.23 to 1.60 | 1.39 | 0.80 | 0.998 | I 80% |
| 5 | 0.28 to 1.61 | 1.44 | 0.80 | 0.997 | I 81% |
| 6 | 0.35 to 1.62 | 1.50 | 0.83 | 0.997 | I 81% |
| 7 | 0.39 to 1.64 | 1.39 | 0.78 | 0.997 | I 80% |
| 8 | 0.41 to 1.65 | 1.20 | 0.73 | 0.997 | I 82% |
| 9 | 0.48 to 1.68 | 1.24 | 0.79 | 0.997 | I 84% |
| 10 | 0.52 to 1.69 | 1.30 | 0.77 | 0.997 | I 83% |
| 11 | 0.56 to 1.71 | 1.40 | 0.79 | 0.997 | I 83% |
| 12 | 0.59 to 1.73 | 1.49 | 0.84 | 0.997 | I 82% |
| 13 | 0.62 to 1.74 | 1.47 | 0.81 | 0.996 | I 82% |
| 14 | 0.68 to 1.76 | 1.42 | 0.81 | 0.996 | I 81% |
| 15 | 0.71 to 1.97 | 0.94 | 0.93 | 0.996 | I 75% |
| 16 | 0.73 to 2.02 | 0.97 | 0.85 | 0.995 | I 80% |
| 17 | 0.77 to 2.05 | 1.08 | 0.87 | 0.995 | I 82% |
| 18 | 0.77 to 2.05 | 1.15 | 0.86 | 0.995 | I 82% |
| 19 | 0.87 to 2.05 | 1.25 | 0.88 | 0.995 | I 81% |
| 20 | 0.95 to 2.06 | 1.31 | 0.88 | 0.995 | I 82% |
| 21 | 0.98 to 2.06 | 1.21 | 0.80 | 0.995 | I 79% |
| 22 | 1.27 to 2.07 | 0.84 | 0.56 | 0.994 | I 80% |
| 23 | 1.29 to 2.13 | 0.59 | 0.59 | 0.994 | I 75% |
| 24 | 1.31 to 2.14 | 0.67 | 0.61 | 0.994 | I 76% |
| 25 | 1.32 to 2.15 | 0.75 | 0.66 | 0.993 | I 76% |
| 26 | 1.34 to 2.17 | 0.88 | 0.73 | 0.993 | I 77% |
| 27 | 1.37 to 2.17 | 0.93 | 0.73 | 0.993 | I 77% |
| 28 | 1.38 to 2.18 | 1.00 | 0.68 | 0.993 | I 75% |
| 29 | 1.39 to 2.19 | 0.54 | 0.39 | 0.992 | I 63% |
| 30 | 1.41 to 2.28 | 0.54 | 0.26 | 0.991 | I 74% |
| 31 | 1.41 to 2.42 | 0.41 | 0.17 | 0.990 | I 81% |
| 32 | 1.45 to 2.44 | 0.49 | 0.14 | 0.990 | I 81% |
| 33 | 1.46 to 2.46 | 0.52 | 0.14 | 0.990 | I 81% |
| 34 | 1.47 to 2.51 | 0.61 | 0.15 | 0.989 | I 82% |
| 35 | 1.49 to 2.52 | 0.65 | 0.14 | 0.989 | I 81% |
| 36 | 1.82 to 2.53 | 0.72 | 0.15 | 0.989 | I 80% |
| 37 | 2.51 to 3.67 | 0.54 | 0.08 | 0.980 | Zn 57% |
| 38 | 3.38 to 3.83 | 0.64 | 0.14 | 0.973 | I 82% |
| 39 | 3.39 to 3.99 | 0.73 | 0.06 | 0.972 | I 96% |
| 40 | 3.42 to 3.99 | 0.76 | 0.06 | 0.972 | I 97% |
| 41 | 3.44 to 3.99 | 0.79 | 0.05 | 0.972 | I 97% |
| 42 | 3.46 to 4.04 | 0.83 | 0.05 | 0.972 | I 97% |
| 43 | 3.47 to 4.04 | 0.85 | 0.06 | 0.972 | I 97% |
| 44 | 3.70 to 4.22 | 0.36 | 0.31 | 0.967 | Zn 54% |
| 45 | 4.57 to 5.18 | 0.96 | 0.10 | 0.952 | Zn 61% |
| 46 | 4.57 to 5.18 | 0.95 | 0.10 | 0.952 | Zn 61% |
| 47 | 4.57 to 5.19 | 0.95 | 0.10 | 0.951 | Zn 61% |
| 48 | 4.58 to 5.20 | 0.97 | 0.10 | 0.951 | Zn 61% |
| 49 | 4.59 to 5.20 | 0.98 | 0.11 | 0.951 | Zn 61% |
| 50 | 4.65 to 5.22 | 1.00 | 0.12 | 0.950 | Zn 60% |
| 51 | 4.68 to 5.30 | 0.79 | 0.11 | 0.947 | Zn 64% |
| 52 | 4.68 to 5.38 | 0.72 | 0.14 | 0.945 | Zn 67% |
| 53 | 4.69 to 5.43 | 0.67 | 0.14 | 0.944 | Zn 69% |
| 54 | 4.69 to 5.45 | 0.67 | 0.10 | 0.943 | Zn 70% |
| 55 | 4.70 to 5.46 | 0.66 | 0.07 | 0.942 | Zn 71% |
| 56 | 4.73 to 5.48 | 0.66 | 0.07 | 0.942 | Zn 72% |
| 57 | 4.78 to 5.52 | 0.65 | 0.07 | 0.941 | Zn 72% |
| 58 | 4.81 to 5.66 | 0.68 | 0.08 | 0.939 | Zn 73% |
| 59 | 5.32 to 5.74 | 0.69 | 0.10 | 0.937 | Zn 74% |
| 60 | 5.32 to 5.81 | 0.72 | 0.10 | 0.935 | Zn 74% |
| 61 | 5.33 to 6.20 | 0.73 | 0.09 | 0.934 | Zn 74% |
| 62 | 5.35 to 6.40 | 0.75 | 0.09 | 0.933 | Zn 74% |
| 63 | 5.36 to 6.47 | 0.75 | 0.09 | 0.932 | Zn 73% |
| 64 | 5.37 to 6.50 | 0.74 | 0.10 | 0.932 | Zn 74% |
| 65 | 5.52 to 6.54 | 0.76 | 0.08 | 0.930 | Zn 76% |
| 66 | 5.64 to 6.56 | 0.73 | 0.06 | 0.929 | Zn 75% |
| 67 | 11.09 to 13.37 | −0.74 | 0.14 | 0.743 | H 99% |
| 68 | 13.42 to 16.30 | −0.30 | 0.07 | 0.633 | H 99% |
| 69 | 34.45 to 35.39 | 0.39 | 0.04 | 0.117 | H 99% |
| 70 | 35.37 to 37.08 | 0.29 | 0.01 | 0.108 | H 98% |
| 71 | 48.49 to 52.43 | 0.09 | 0.02 | 0.021 | H 99% |
| 72 | 52.28 to 53.98 | 0.11 | 0.01 | 0.015 | H 99% |

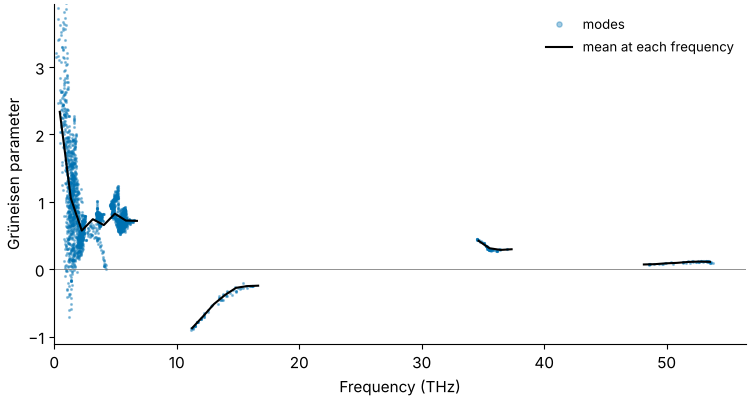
The volume Grüneisen parameters of 2,500 modes of S2 picked at random from the mesh, of which 13 lie outside the plot. A positive one softens as the crystal swells. Modes with a negative one hold 4.1% of the heat capacity at 300 K.

#### Expansion to first order

Warming at a fixed cell builds up a thermal pressure, positive in compression, whose slope with temperature is Σ c·γᵢ/V over the modes, where c is a mode's heat capacity. Letting the cell yield turns that into α = S·Σ c·γ/V. At 300 K, Cv = 2.7460 k per atom and V = 32.440 Å³ per atom, so Cv/V = 1.1687 MPa/K.

| Direction | γ, weighted by heat capacity | Thermal pressure's slope (MPa/K) | α (10⁻⁶/K) |
| --- | --- | --- | --- |
| xx | 0.864 | 1.010 | 11.09 |
| yy | 0.957 | 1.119 | 15.81 |
| zz | 0.822 | 0.960 | 37.07 |
| yz | 0.001 | 0.001 | −0.30 |
| xz | 0.000 | 0.000 | 0.00 |
| xy | 0.000 | 0.000 | 0.00 |

The first three add up to a volume coefficient of 64.0×10⁻⁶/K, and the shears are engineering strains. The tensor's principal values are 11.1, 15.8, 37.1×10⁻⁶/K. Zero-point motion alone swells the static cell by 0.46% in volume. The heat capacity at constant pressure adds T·V·α·C·α, which is 0.0454 k per atom at 300 K.

| T (K) | γ = αBV/Cv | α along a (10⁻⁶/K) | along b | along c | α volume | Volume over the static one (%) | Cp (J/(K mol of atoms)) |
| --- | --- | --- | --- | --- | --- | --- | --- |
| 30 | 1.212 | 1.94 | 5.42 | 24.91 | 32.32 | 0.510 | 8.143 |
| 40 | 1.106 | 3.45 | 7.34 | 27.68 | 38.53 | 0.545 | 10.639 |
| 50 | 1.042 | 4.80 | 8.93 | 29.53 | 43.31 | 0.586 | 12.708 |
| 75 | 0.958 | 7.42 | 11.80 | 32.25 | 51.52 | 0.706 | 16.465 |
| 100 | 0.920 | 8.98 | 13.45 | 33.72 | 56.21 | 0.841 | 18.731 |
| 125 | 0.899 | 9.86 | 14.38 | 34.65 | 58.95 | 0.985 | 20.129 |
| 150 | 0.886 | 10.36 | 14.92 | 35.30 | 60.63 | 1.135 | 21.043 |
| 200 | 0.870 | 10.83 | 15.45 | 36.15 | 62.48 | 1.443 | 22.137 |
| 250 | 0.861 | 11.01 | 15.68 | 36.66 | 63.41 | 1.758 | 22.773 |
| 300 | 0.854 | 11.09 | 15.81 | 37.01 | 63.97 | 2.077 | 23.209 |
| 350 | 0.849 | 11.14 | 15.89 | 37.26 | 64.34 | 2.397 | 23.547 |
| 400 | 0.845 | 11.17 | 15.94 | 37.45 | 64.62 | 2.720 | 23.830 |
| 450 | 0.841 | 11.20 | 15.97 | 37.60 | 64.83 | 3.044 | 24.078 |
| 500 | 0.838 | 11.22 | 16.00 | 37.72 | 65.00 | 3.368 | 24.299 |
| 600 | 0.832 | 11.25 | 16.04 | 37.89 | 65.25 | 4.019 | 24.684 |
| 700 | 0.828 | 11.28 | 16.07 | 38.01 | 65.42 | 4.673 | 25.011 |
| 800 | 0.825 | 11.31 | 16.09 | 38.09 | 65.54 | 5.328 | 25.294 |

Under 30 K the mesh is too coarse for the few modes that count. By 900 K the strain from warming has passed 1.7% in the mean or 3% in one direction, and a theory of first order gives no value.

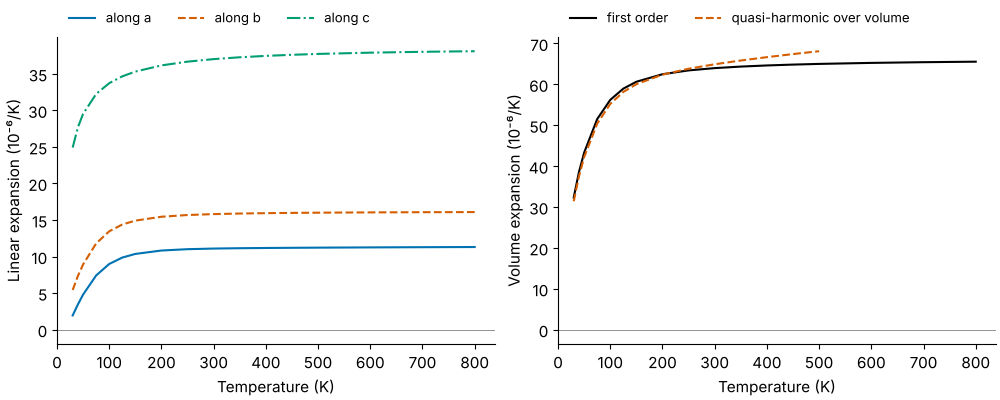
The coefficients of thermal expansion of S2, along the conventional cell's axes to first order (left) and of its volume (right). The first-order curves end before the strain from warming passes 1.7% in the mean or 3% in one direction. The quasi-harmonic curve ends where its least free energy leaves the volumes in the fit, or at 1,000 K.

#### The quasi-harmonic approximation over volume

At each of these volumes the cell's shape and the atoms were relaxed in the static potential, and the phonons were calculated again. Energies are in meV per atom, the static one being measured from the static minimum.

| Change (%) | Volume (Å³/atom) | Static energy | Static pressure (GPa) | Lowest mode (THz) | Mean (THz) | Phonons' free energy at 0 K | 300 K | 600 K | 900 K | In the fit |
| --- | --- | --- | --- | --- | --- | --- | --- | --- | --- | --- |
| −3.5 | 31.305 | 2.18 | 0.652 | 0.06 | 5.683 | 35.25 | −44.98 | −209.01 | −411.73 | yes |
| −2.0 | 31.792 | 0.68 | 0.346 | 0.04 | 5.640 | 34.99 | −46.01 | −210.97 | −414.63 | yes |
| −1.0 | 32.116 | 0.16 | 0.164 | 0.00i | 5.614 | 34.83 | −46.68 | −212.26 | −416.53 | yes |
| 0.0 | 32.440 | 0.00 | 0.000 | 0.07i | 5.590 | 34.68 | −47.32 | −213.49 | −418.37 | yes |
| 1.0 | 32.765 | 0.15 | −0.148 | 0.11i | 5.567 | 34.53 | −47.96 | −214.72 | −420.19 | yes |
| 2.0 | 33.089 | 0.59 | −0.280 | 0.14i | 5.546 | 34.40 | −48.54 | −215.83 | −421.83 | yes |
| 3.5 | 33.576 | 1.71 | −0.452 | 0.16i | 5.517 | 34.23 | −49.41 | −217.51 | −424.33 | yes |
| 5.0 | 34.062 | 3.30 | −0.592 | 0.19i | 5.493 | 34.07 | −50.08 | −218.75 | −426.13 | no |
| 7.0 | 34.711 | 6.00 | −0.735 | 0.22i | 5.466 | 33.91 | −50.99 | −220.51 | −428.72 | no |
| 9.5 | 35.522 | 10.04 | −0.849 | 0.25i | 5.440 | 33.75 | −51.80 | −221.96 | −430.77 | no |

Modes that are imaginary or under 0.1 THz are left out of the sums, and take their entropy with them. So the fit uses the longest run of volumes round the static one in which a real lowest mode keeps a third of its frequency, the share that is left out changes by under 0.05%, the cell relaxed, and the results lie on smooth curves.

The static energy is fitted by a third-order Birch–Murnaghan curve, which gives the calculated pressures within 0.01 GPa, and the phonons' free energy by a parabola, which misses it at 300 K by at most 0.014 meV per atom. Their sum F is least at the equilibrium volume. There B = V·∂²F/∂V², α = (∂s/∂V)/B with s the entropy, and Cp = Cv + T·V·B·α².

| T (K) | Volume (Å³/atom) | B (GPa) | α volume (10⁻⁶/K) | The same to first order | Cp (J/(K mol of atoms)) |
| --- | --- | --- | --- | --- | --- |
| 0 | 32.5898 | 15.4 | 0.0 | 0.0 | 0.000 |
| 50 | 32.6289 | 15.2 | 42.2 | 43.3 | 12.741 |
| 75 | 32.6670 | 15.1 | 50.4 | 51.5 | 16.497 |
| 100 | 32.7107 | 14.9 | 55.2 | 56.2 | 18.757 |
| 125 | 32.7572 | 14.8 | 58.1 | 58.9 | 20.147 |
| 150 | 32.8055 | 14.6 | 60.0 | 60.6 | 21.054 |
| 200 | 32.9066 | 14.3 | 62.4 | 62.5 | 22.136 |
| 250 | 33.0104 | 14.0 | 63.8 | 63.4 | 22.762 |
| 300 | 33.1166 | 13.7 | 64.9 | 64.0 | 23.190 |
| 350 | 33.2250 | 13.5 | 65.8 | 64.3 | 23.520 |
| 400 | 33.3352 | 13.2 | 66.6 | 64.6 | 23.796 |
| 450 | 33.4476 | 12.9 | 67.4 | 64.8 | 24.036 |
| 500 | 33.5611 | 12.7 | 68.1 | 65.0 | 24.250 |

By 600 K the least free energy has left the volumes in the fit, and no value is given.

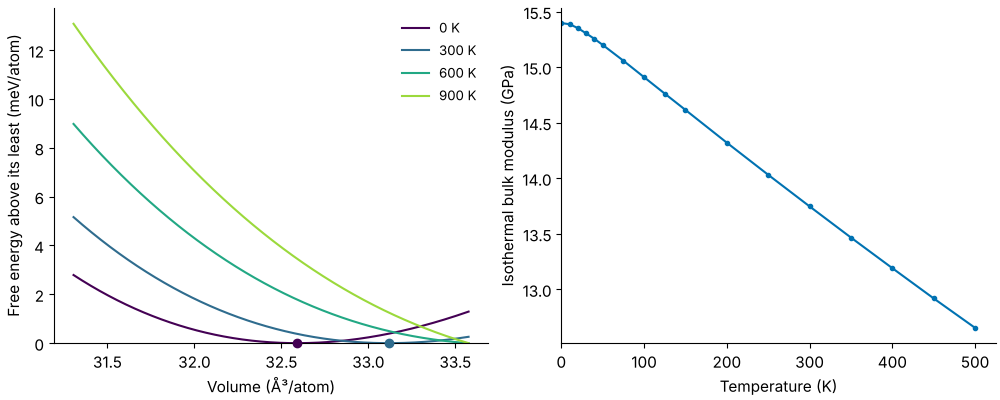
The fitted quasi-harmonic free energy of S2 against volume, each curve measured from its own lowest value, with a dot on each minimum that lies inside the range (left). The bulk modulus is the curvature at the minimum (right).

#### Error bars

The first-order calculation was repeated with a supercell of 288 atoms, a mesh of 14×14×2 and strains of ±1.0%. Its lowest mode is 0.30i THz. At 300 K the two runs give the following.

| Run | α along a (10⁻⁶/K) | along b | along c | α volume | γ = αBV/Cv | Static B (GPa) | Cp (J/(K mol of atoms)) | Entropy (J/(K mol of atoms)) |
| --- | --- | --- | --- | --- | --- | --- | --- | --- |
| Main | 11.09 | 15.81 | 37.01 | 63.97 | 0.85 | 15.61 | 23.21 | 44.47 |
| Repeated | 10.60 | 15.75 | 38.53 | 64.94 | 0.87 | 15.61 | 23.20 | 44.41 |

The fit over volume was repeated without an outer volume.

| Fit | B (GPa) | α volume (10⁻⁶/K) |
| --- | --- | --- |
| All volumes | 13.75 | 64.91 |
| Without the smallest | 13.81 | 64.38 |

| Value | Source | Arithmetic | Change |
| --- | --- | --- | --- |
| Volume expansion, first order (10⁻⁶/K) | supercell, mesh and strain | 64.94 − 63.97 | 0.97 |
| Volume expansion, first order (10⁻⁶/K) | the two theories | 64.91 − 63.97 | 0.94 |
| Volume expansion, quasi-harmonic over volume (10⁻⁶/K) | the two theories | 63.97 − 64.91 | −0.94 |
| Volume expansion, quasi-harmonic over volume (10⁻⁶/K) | the fit's range | 64.38 − 64.91 | −0.53 |
| Grüneisen parameter, αBV/Cv | supercell, mesh and strain | 0.87 − 0.85 | 0.02 |
| Grüneisen parameter, αBV/Cv | the two theories | 0.94 × 0.0134, which is BV/Cv in 10⁶ K | 0.01 |
| Cp (J/(K mol of atoms)) | supercell, mesh and strain | 23.20 − 23.21 | −0.01 |
| Cp (J/(K mol of atoms)) | the expansion's bar | 2 × 1.35/63.97 × 0.38, which is Cp − Cv | 0.02 |
| Vibrational entropy (J/(K mol of atoms)) | supercell, mesh and strain | 44.41 − 44.47 | −0.06 |
| Static bulk modulus (GPa) | supercell, mesh and strain | 15.61 − 15.61 | 0.00 |
| Bulk modulus, quasi-harmonic over volume (GPa) | the fit's range | 13.81 − 13.75 | 0.06 |

A value's bar is the root of the sum of the squares of its changes, and at least one in the last place that is printed.

### The polymorph's values

| At 300 K | Value | Error bar | The bar covers |
| --- | --- | --- | --- |
| Volume expansion, first order (10⁻⁶/K) | 64.0 | ±1.4 | supercell, mesh and strain; the two theories |
| Volume expansion, quasi-harmonic over volume (10⁻⁶/K) | 64.9 | ±1.1 | the two theories; the fit's range |
| Grüneisen parameter, αBV/Cv | 0.85 | ±0.02 | supercell, mesh and strain; the two theories |
| Cp (J/(K mol of atoms)) | 23.21 | ±0.02 | supercell, mesh and strain; the expansion's bar |
| Vibrational entropy (J/(K mol of atoms)) | 44.47 | ±0.06 | supercell, mesh and strain |
| Static bulk modulus (GPa) | 15.6 | ±0.1 | supercell, mesh and strain |
| Bulk modulus, quasi-harmonic over volume (GPa) | 13.7 | ±0.1 | the fit's range |
| Cp (J/(g K)) | 0.242 | ±0.001 | supercell, mesh and strain; the expansion's bar |
| Debye temperature of the hot limit, from the mean square frequency (K) | 695 | not calculated | nothing |

The linear expansion of S2 at 300 K, to first order and in 10⁻⁶/K, is:

| Run | Along a | Along b | Along c | Least principal value | Middle | Greatest |
| --- | --- | --- | --- | --- | --- | --- |
| Main | 11.1 | 15.8 | 37.0 | 11.1 | 15.8 | 37.1 |
| Repeated with other settings | 10.6 | 15.7 | 38.5 | 10.6 | 15.7 | 38.6 |

As a test, six supercells were drawn from the harmonic phonons' own distribution of displacements, with zero-point motion. This is the rms force that the harmonic constants miss in them, as a share of the whole, at the first of 100, 300 and 600 K where it passes 40%. A large share need not shift an element's mean frequency much.

| T (K) | All atoms of S2 | H | Zn | I |
| --- | --- | --- | --- | --- |
| 600 | 43% | 47% | 46% | 38% |

No bar covers anharmonicity beyond the quasi-harmonic level or the functional's error. With the force constants interpolated between the supercell's own wave vectors, S2 has imaginary modes down to 0.16i THz, which are left out of any sum that meets them. At q = (−1/5, 0, −1/5) in the conventional cell's reciprocal axes, interpolation gives 0.16i THz, and a supercell that holds that wave vector gives 0.43 THz. So that mode is an artefact of the interpolation. In S2 43% of the rms force at 600 K isn't harmonic, so its values at that temperature and above are rough. No separate long-range electric term is added to the phonons, so the splitting of longitudinal from transverse optical modes is missing at Γ and rough near it. Values above room temperature assume that the phase survives.

Further known sources of error: the form of the fit or interpolation.

## Inelastic neutron scattering of polymorph S2

The phonons here are calculated in the learned interatomic potential that was used for the structure search.

A neutron that creates a phonon loses that phonon's energy, so the scattering at each momentum transfer Q maps the spectrum. For one mode of angular frequency ω and eigenvector e, the strength is |Σ b·exp(−Q·U·Q/2)·(Q·e)/√m|²·(n + 1)·ħ/(2ω). Σ runs over the primitive cell's N atoms, b is the natural element's coherent scattering length in pymatgen's table, U the atom's mean square displacement, m its mass and n the mode's occupation. The dynamical matrix is taken at Q with the atoms' positions in its phases, so e already holds the phase factor through which the atoms interfere. S(Q, E) is the sum of the strengths in an energy bin, averaged over the directions of Q, and divided by N and by the bin's width. Modes under 0.1 THz are left out.

### Polymorph S2

The phonons are the learned potential's, from a supercell of 480 atoms. In each of 40 shells of Q, 0.25 1/Å thick, 100 vectors were drawn at random. The table gives S(Q, E) in thousandths of fm² per meV and atom, averaged over ranges of Q in 1/Å. Empty rows are skipped. Below the optical modes the scattering comes from few of the vectors, and is the least sure. Warming fills the low modes, but its thermal factor also weakens every one-phonon line, so the warm spectrum can lie under the cold one at high energies.

| Energy (meV) | 20 K, Q 0 to 2 | 20 K, Q 2 to 4 | 20 K, Q 4 to 6 | 20 K, Q 6 to 8 | 20 K, Q 8 to 10 | 300 K, Q 2 to 10 |
| --- | --- | --- | --- | --- | --- | --- |
| 0.0 to 2.6 | 2.5 | 28.4 | 115.1 | 195.2 | 152.7 | 436.9 |
| 2.6 to 5.2 | 9.4 | 82.1 | 181.7 | 344.0 | 469.9 | 561.2 |
| 5.2 to 7.8 | 6.5 | 76.8 | 193.5 | 335.9 | 497.9 | 404.9 |
| 7.8 to 10.4 | 2.0 | 34.0 | 82.9 | 153.3 | 216.7 | 139.2 |
| 10.4 to 13.0 | 0.3 | 2.7 | 5.0 | 11.2 | 13.1 | 8.7 |
| 13.0 to 15.7 | 1.2 | 10.5 | 24.8 | 42.3 | 70.9 | 29.1 |
| 15.7 to 18.3 | 0.7 | 4.7 | 8.9 | 18.5 | 24.7 | 11.3 |
| 18.3 to 20.9 | 3.1 | 11.2 | 29.1 | 55.6 | 83.3 | 27.6 |
| 20.9 to 23.5 | 4.3 | 20.1 | 56.0 | 99.1 | 150.4 | 47.7 |
| 23.5 to 26.1 | 1.6 | 7.8 | 17.3 | 36.7 | 54.4 | 15.9 |
| 26.1 to 28.7 | 0.1 | 0.4 | 1.0 | 1.7 | 3.7 | 0.8 |
| 44.3 to 47.0 | 0.7 | 6.7 | 10.2 | 11.4 | 7.0 | 4.7 |
| 47.0 to 49.6 | 0.7 | 6.8 | 11.2 | 11.1 | 7.8 | 4.7 |
| 49.6 to 52.2 | 0.9 | 3.7 | 7.0 | 6.3 | 5.6 | 2.8 |
| 52.2 to 54.8 | 0.7 | 4.2 | 6.2 | 6.1 | 5.1 | 2.6 |
| 54.8 to 57.4 | 0.7 | 2.6 | 5.4 | 5.2 | 3.6 | 2.0 |
| 57.4 to 60.0 | 0.9 | 3.6 | 5.2 | 6.2 | 5.1 | 2.3 |
| 60.0 to 62.6 | 0.8 | 3.8 | 6.5 | 6.2 | 4.3 | 2.5 |
| 62.6 to 65.2 | 0.8 | 3.4 | 9.0 | 6.6 | 4.9 | 2.8 |
| 65.2 to 67.8 | 0.7 | 3.6 | 5.5 | 5.4 | 3.0 | 2.1 |
| 140.9 to 143.5 | 0.2 | 2.3 | 3.6 | 5.2 | 4.9 | 1.9 |
| 143.5 to 146.1 | 0.6 | 5.0 | 9.2 | 11.6 | 9.9 | 4.4 |
| 146.1 to 148.7 | 1.0 | 6.9 | 14.7 | 17.7 | 16.5 | 6.5 |
| 148.7 to 151.3 | 0.2 | 1.4 | 2.4 | 2.7 | 3.6 | 1.1 |
| 151.3 to 153.9 | 0.1 | 0.6 | 1.1 | 1.4 | 1.0 | 0.5 |
| 198.2 to 200.8 | 0.0 | 0.3 | 0.4 | 0.6 | 0.6 | 0.2 |
| 200.8 to 203.5 | 0.1 | 1.5 | 2.6 | 3.5 | 3.6 | 1.3 |
| 203.5 to 206.1 | 0.1 | 0.8 | 1.7 | 2.0 | 1.7 | 0.7 |
| 206.1 to 208.7 | 0.1 | 0.8 | 1.6 | 1.8 | 1.4 | 0.7 |
| 208.7 to 211.3 | 0.1 | 0.6 | 1.4 | 2.1 | 1.7 | 0.7 |
| 211.3 to 213.9 | 0.2 | 0.7 | 1.6 | 1.9 | 2.0 | 0.7 |
| 213.9 to 216.5 | 0.2 | 1.1 | 2.5 | 3.2 | 3.6 | 1.2 |
| 216.5 to 219.1 | 0.3 | 1.5 | 3.7 | 4.1 | 4.8 | 1.7 |
| 219.1 to 221.7 | 0.9 | 2.8 | 6.0 | 8.3 | 8.2 | 3.1 |
| 221.7 to 224.3 | 0.1 | 0.6 | 1.2 | 2.3 | 1.8 | 0.7 |

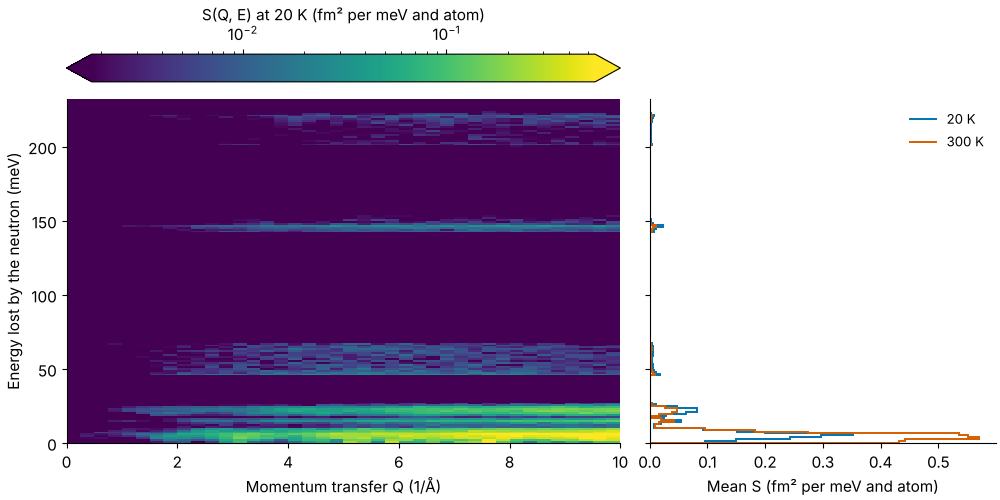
The coherent one-phonon scattering by a powder of S2 at 20 K (left, on a logarithmic scale), and its mean over Q from 2 to 10 1/Å at two temperatures (right). The speckle comes from sampling 100 vectors in each shell of Q.

These are the peaks of the mean spectrum at 20 K. A peak is a bin, 1.30 meV wide, that stands over three combined standard errors above the dip between it and any higher one. The search starts after the first bin that lies wholly above 0.1 THz, and at most the ten highest are listed.

| Energy (meV) | THz | S (fm² per meV and atom) | Standard error of S over ten batches of directions |
| --- | --- | --- | --- |
| 5.9 | 1.42 | 0.3523 | ±0.0069 |
| 15.0 | 3.63 | 0.0547 | ±0.0013 |
| 22.8 | 5.52 | 0.0814 | ±0.0014 |
| 46.3 | 11.20 | 0.0177 | ±0.0007 |
| 63.3 | 15.29 | 0.0065 | ±0.0005 |
| 146.7 | 35.48 | 0.0224 | ±0.0007 |
| 201.5 | 48.72 | 0.0037 | ±0.0003 |
| 221.1 | 53.45 | 0.0073 | ±0.0005 |

### Limits

As a test, six supercells were drawn from the harmonic phonons' own distribution of displacements, with zero-point motion. This is the rms force that the harmonic constants miss in them, as a share of the whole, at the first of 100, 300 and 600 K where it passes 40%. A large share need not shift an element's mean frequency much.

| T (K) | All atoms of S2 | H | Zn | I |
| --- | --- | --- | --- | --- |
| 600 | 43% | 47% | 46% | 38% |

The bars cover the sampling alone. Incoherent scattering, absorption, scattering by several phonons and the modes' widths are left out, as is which Q and E an instrument can reach. With the force constants interpolated between the supercell's own wave vectors, S2 has imaginary modes down to 0.16i THz, which are left out of any sum that meets them. At q = (−1/5, 0, −1/5) in the conventional cell's reciprocal axes, interpolation gives 0.16i THz, and a supercell that holds that wave vector gives 0.43 THz. So that mode is an artefact of the interpolation. In S2 43% of the rms force at 600 K isn't harmonic, so its values at that temperature and above are rough. No separate long-range electric term is added to the phonons, so the splitting of longitudinal from transverse optical modes is missing at Γ and rough near it. Ordinary hydrogen scatters mostly incoherently, so a measured spectrum would follow its own motion instead.

## Powder patterns and thermal motion of polymorph S2

DFT here is VASP in r²SCAN+rVV10.

The phonons here are calculated in the learned interatomic potential that was used for the structure search.

A powder pattern is how a laboratory would recognise the phase. The lines' places follow from the cell by Bragg's law, λ = 2d sin θ, and their strengths from the structure factor F = Σ f·exp(−2π² g·U·g)·exp(2πi g·r), summed over the atoms. Here g is the reciprocal vector of length 1/d, r an atom's place, U its tensor of mean square displacements, and f its scattering strength. For X-rays f starts at the atomic number and falls with sin θ/λ, and for neutrons it's a fixed length, which doesn't grow with the atomic number. Both come from standard tables for neutral, natural atoms. The wavelength is set to λ = 1.5406 Å (copper Kα₁) throughout.

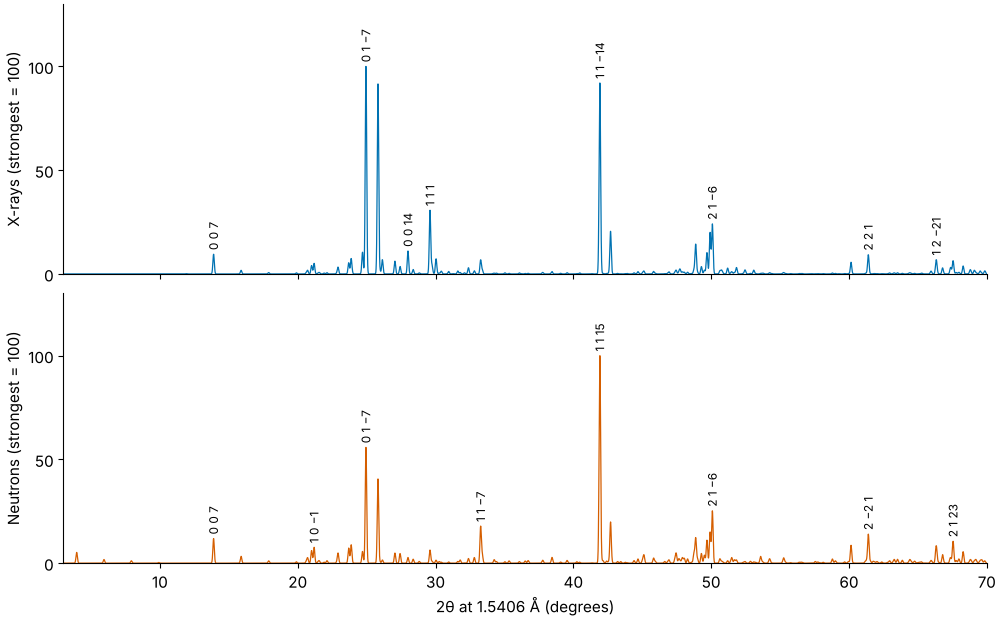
The calculated powder pattern of S2, for X-rays (top) and neutrons (bottom). Lines are given a full width of 0.12°, and some strong peaks are labelled, in the conventional cell of S2, by the reflection that adds the most at their top.

### Polymorph S2

DFT's static cell, in P1, has a = 4.216, b = 4.282 and c = 44.093 Å, with α = 90.0°, β = 87.3° and γ = 90.0°. The thermal strain comes from the learned potential's phonons in twelve strained cells. To first order it is the elastic compliance times Σ E·γ/V, where E is a mode's energy with its zero-point part, γ its Grüneisen tensor and V the volume. At 300 K that gives 0.37%, 0.50% and 1.21% along a, b and c. The cell then has a = 4.232, b = 4.304 and c = 44.626 Å, with α = 90.0°, β = 87.3° and γ = 90.0°, which is 2.1% larger in volume. The fractional coordinates are left as DFT's.

#### Thermal motion

An atom of mass m has U = Σ E·e·e*/(m·ω²), averaged over the mesh's wave vectors and summed over the branches, where E is a mode's energy with its zero-point part and e the atom's part of its eigenvector. These come from the learned potential's harmonic phonons, on a mesh of 20×20×2. A finite mesh misses a little of the longest waves' motion. At 300 K the distinct sites have the following, in Å², with B = 8π²U for the mean.

| Element and Wyckoff letter | x | y | z | Least U | Middle | Greatest | Mean U | B |
| --- | --- | --- | --- | --- | --- | --- | --- | --- |
| H a | 0.0825 | 0.7469 | 0.0445 | 0.0232 | 0.0345 | 0.0757 | 0.0445 | 3.51 |
| H a | 0.0692 | 0.2469 | 0.0777 | 0.0232 | 0.0346 | 0.0757 | 0.0445 | 3.51 |
| Zn a | 0.2937 | 0.2383 | 0.6315 | 0.0209 | 0.0274 | 0.0278 | 0.0254 | 2.00 |
| Zn a | 0.6515 | 0.7329 | 0.9073 | 0.0201 | 0.0278 | 0.0283 | 0.0254 | 2.01 |
| Zn a | 0.7242 | 0.7378 | 0.7681 | 0.0209 | 0.0271 | 0.0278 | 0.0253 | 2.00 |
| Zn a | 0.0859 | 0.3678 | 0.0419 | 0.0171 | 0.0211 | 0.0255 | 0.0212 | 1.67 |
| Zn a | 0.0656 | 0.8680 | 0.0803 | 0.0169 | 0.0215 | 0.0256 | 0.0213 | 1.68 |
| Zn a | 0.9296 | 0.7365 | 0.3540 | 0.0202 | 0.0292 | 0.0302 | 0.0265 | 2.10 |
| Zn a | 0.9999 | 0.7361 | 0.2151 | 0.0209 | 0.0276 | 0.0286 | 0.0257 | 2.03 |
| Zn a | 0.3666 | 0.2390 | 0.4923 | 0.0202 | 0.0290 | 0.0291 | 0.0261 | 2.06 |
| I a | 0.2063 | 0.7361 | 0.8040 | 0.0185 | 0.0227 | 0.0360 | 0.0257 | 2.03 |
| I a | 0.3485 | 0.7386 | 0.5275 | 0.0241 | 0.0261 | 0.0292 | 0.0265 | 2.09 |
| I a | 0.7411 | 0.2377 | 0.7330 | 0.0224 | 0.0245 | 0.0289 | 0.0253 | 1.99 |
| I a | 0.6016 | 0.2140 | 0.0097 | 0.0157 | 0.0219 | 0.0299 | 0.0225 | 1.78 |
| I a | 0.1340 | 0.7299 | 0.9431 | 0.0175 | 0.0233 | 0.0341 | 0.0250 | 1.97 |
| I a | 0.2753 | 0.7380 | 0.6666 | 0.0225 | 0.0246 | 0.0289 | 0.0253 | 2.00 |
| I a | 0.8115 | 0.2380 | 0.5956 | 0.0184 | 0.0230 | 0.0361 | 0.0258 | 2.04 |
| I a | 0.6699 | 0.2329 | 0.8721 | 0.0231 | 0.0252 | 0.0292 | 0.0258 | 2.04 |
| I a | 0.4825 | 0.7367 | 0.2510 | 0.0184 | 0.0235 | 0.0367 | 0.0262 | 2.07 |
| I a | 0.0182 | 0.2365 | 0.1800 | 0.0228 | 0.0255 | 0.0295 | 0.0260 | 2.05 |
| I a | 0.8841 | 0.2385 | 0.4565 | 0.0175 | 0.0246 | 0.0351 | 0.0257 | 2.03 |
| I a | 0.4126 | 0.7368 | 0.3898 | 0.0176 | 0.0248 | 0.0358 | 0.0261 | 2.06 |
| I a | 0.5502 | 0.7110 | 0.1124 | 0.0162 | 0.0219 | 0.0299 | 0.0227 | 1.79 |
| I a | 0.9497 | 0.2367 | 0.3188 | 0.0243 | 0.0272 | 0.0293 | 0.0269 | 2.12 |

| T (K) | Mean U of H | Mean U of Zn | Mean U of I |
| --- | --- | --- | --- |
| 0 | 0.0226 | 0.0028 | 0.0023 |
| 100 | 0.0276 | 0.0087 | 0.0087 |
| 200 | 0.0353 | 0.0166 | 0.0170 |
| 300 | 0.0445 | 0.0246 | 0.0254 |
| 400 | 0.0544 | 0.0327 | 0.0338 |
| 600 | 0.0755 | 0.0489 | 0.0506 |
| 900 | 0.1085 | 0.0733 | 0.0759 |

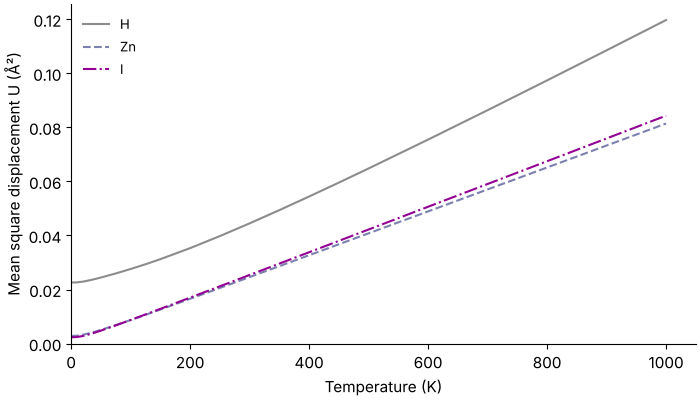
The harmonic mean square displacement along one direction in S2, averaged over directions and over each element's atoms. What remains at 0 K is zero-point motion.

#### The strongest X-ray line, worked through

For 0 1 −7, d = 3.5647 Å, so 2θ = 24.96° and sin θ/λ = 0.1403 per Å. Each element's sum is over its atoms in the calculated cell of 24, and holds their phases and thermal factors.

| Element | f (electrons) | Sum, real part | Imaginary part |
| --- | --- | --- | --- |
| H | 0.74 | −1.161 | −0.540 |
| Zn | 26.48 | −0.070 | 2.843 |
| I | 46.38 | 11.638 | 4.056 |

Adding f times each sum gives |F| = 598.0 electrons. The line's strength is |F|² times the number of equivalent reflections, 2, times the Lorentz and polarisation factor (1 + cos²2θ)/(sin²θ·cos θ) = 40.0. Neutrons have the same form without the factor 1 + cos²2θ.

#### Lines

From 2θ = 3.1° to 70°, 280 distinct reflections reach 1% of the strongest for X-rays or for neutrons. These are the 150 strongest. Reflections that overlap are listed apart.

| h k l | d (Å) | 2θ (°) | Equivalents | X-ray F (electrons) | X-ray strength (strongest = 100) | Neutron F (fm) | Neutron strength (strongest = 100) |
| --- | --- | --- | --- | --- | --- | --- | --- |
| 0 0 2 | 22.2887 | 3.96 | 2 | 1.1 | 0.0 | 5.2 | 17.9 |
| 0 0 3 | 14.8591 | 5.94 | 2 | 4.3 | 0.1 | 4.6 | 6.0 |
| 0 0 4 | 11.1443 | 7.93 | 2 | 3.0 | 0.0 | 4.9 | 4.0 |
| 0 0 7 | 6.3682 | 13.90 | 2 | 141.0 | 18.6 | 27.6 | 41.0 |
| 0 0 8 | 5.5722 | 15.89 | 2 | 69.2 | 3.4 | 16.6 | 11.4 |
| 0 0 9 | 4.9530 | 17.89 | 2 | 48.1 | 1.3 | 10.8 | 3.8 |
| 0 0 10 | 4.4577 | 19.90 | 2 | 48.8 | 1.1 | 9.3 | 2.3 |
| 0 1 0 | 4.3038 | 20.62 | 2 | 52.0 | 1.1 | 10.9 | 2.9 |
| 0 1 1 | 4.2841 | 20.72 | 2 | 62.3 | 1.6 | 12.7 | 3.9 |
| 0 1 −1 | 4.2836 | 20.72 | 2 | 64.6 | 1.7 | 14.0 | 4.8 |
| 0 1 2 | 4.2262 | 21.00 | 2 | 100.8 | 4.1 | 22.0 | 11.6 |
| 0 1 −2 | 4.2252 | 21.01 | 2 | 95.2 | 3.6 | 19.3 | 8.9 |
| 1 0 −1 | 4.1899 | 21.19 | 2 | 113.6 | 5.1 | 23.7 | 13.2 |
| 1 0 2 | 4.1893 | 21.19 | 2 | 111.9 | 4.9 | 23.7 | 13.2 |
| 0 1 4 | 4.0157 | 22.12 | 2 | 43.0 | 0.7 | 10.0 | 2.2 |
| 0 1 5 | 3.8768 | 22.92 | 2 | 104.5 | 3.7 | 22.8 | 10.5 |
| 0 1 −5 | 3.8748 | 22.93 | 2 | 90.4 | 2.7 | 17.7 | 6.3 |
| 1 0 −5 | 3.7521 | 23.69 | 2 | 132.8 | 5.5 | 26.2 | 13.0 |
| 1 0 6 | 3.7505 | 23.70 | 2 | 128.1 | 5.1 | 25.4 | 12.2 |
| 0 1 6 | 3.7252 | 23.87 | 2 | 146.8 | 6.6 | 25.8 | 12.5 |
| 0 1 −6 | 3.7230 | 23.88 | 2 | 154.2 | 7.3 | 30.8 | 17.6 |
| 1 0 −6 | 3.6022 | 24.69 | 2 | 191.5 | 10.5 | 23.9 | 10.0 |
| 1 0 7 | 3.6006 | 24.71 | 2 | 188.5 | 10.2 | 23.6 | 9.7 |
| 0 1 7 | 3.5669 | 24.94 | 2 | 592.3 | 98.2 | 74.7 | 95.6 |
| 0 1 −7 | 3.5647 | 24.96 | 2 | 598.0 | 100.0 | 76.4 | 100.0 |
| 1 0 −7 | 3.4482 | 25.82 | 2 | 586.3 | 89.5 | 65.9 | 69.7 |
| 1 0 8 | 3.4465 | 25.83 | 2 | 591.9 | 91.2 | 67.0 | 72.0 |
| 0 0 13 | 3.4290 | 25.96 | 2 | 108.0 | 3.0 | 11.2 | 2.0 |
| 0 1 8 | 3.4072 | 26.13 | 2 | 162.0 | 6.7 | 10.1 | 1.6 |
| 0 1 −8 | 3.4050 | 26.15 | 2 | 166.4 | 7.0 | 15.4 | 3.7 |
| 1 0 −8 | 3.2942 | 27.05 | 2 | 164.3 | 6.4 | 24.5 | 8.8 |
| 1 0 9 | 3.2926 | 27.06 | 2 | 157.1 | 5.8 | 23.7 | 8.2 |
| 0 1 9 | 3.2498 | 27.42 | 2 | 149.3 | 5.1 | 30.1 | 13.0 |
| 0 1 −9 | 3.2476 | 27.44 | 2 | 93.9 | 2.0 | 15.2 | 3.3 |
| 0 0 14 | 3.1841 | 28.00 | 2 | 314.0 | 21.6 | 26.2 | 9.4 |
| 1 0 −9 | 3.1434 | 28.37 | 2 | 98.1 | 2.1 | 15.5 | 3.2 |
| 1 0 10 | 3.1418 | 28.38 | 2 | 100.7 | 2.2 | 16.0 | 3.4 |
| 0 1 −10 | 3.0952 | 28.82 | 2 | 60.8 | 0.8 | 12.6 | 2.1 |
| 1 1 1 | 3.0158 | 29.60 | 2 | 280.0 | 15.3 | 21.2 | 5.6 |
| 1 1 0 | 3.0158 | 29.60 | 2 | 274.4 | 14.7 | 20.8 | 5.3 |
| 1 −1 0 | 3.0158 | 29.60 | 2 | 277.5 | 15.0 | 21.1 | 5.5 |
| 1 −1 1 | 3.0156 | 29.60 | 2 | 277.6 | 15.0 | 21.0 | 5.4 |
| 0 0 15 | 2.9718 | 30.05 | 2 | 246.9 | 11.5 | 17.6 | 3.7 |
| 0 1 12 | 2.8130 | 31.78 | 2 | 89.0 | 1.3 | 20.7 | 4.6 |
| 1 0 −12 | 2.7277 | 32.81 | 2 | 99.2 | 1.5 | 21.8 | 4.9 |
| 1 0 13 | 2.7263 | 32.82 | 2 | 96.7 | 1.5 | 21.3 | 4.6 |
| −1 1 7 | 2.6915 | 33.26 | 2 | 147.8 | 3.3 | 39.3 | 15.3 |
| 1 1 8 | 2.6908 | 33.27 | 2 | 148.1 | 3.3 | 39.5 | 15.5 |
| 1 1 −7 | 2.6905 | 33.27 | 2 | 149.5 | 3.4 | 39.4 | 15.5 |
| 1 −1 8 | 2.6897 | 33.28 | 2 | 147.7 | 3.3 | 39.3 | 15.3 |
| 0 1 13 | 2.6827 | 33.37 | 2 | 58.8 | 0.5 | 16.2 | 2.6 |
| 0 1 −13 | 2.6810 | 33.40 | 2 | 146.3 | 3.2 | 33.7 | 11.2 |
| 0 1 15 | 2.4462 | 36.71 | 2 | 58.9 | 0.4 | 17.8 | 2.6 |
| 0 1 16 | 2.3395 | 38.45 | 2 | 133.5 | 2.0 | 32.1 | 7.9 |
| 1 0 −16 | 2.2777 | 39.53 | 2 | 74.5 | 0.6 | 17.7 | 2.3 |
| 1 0 17 | 2.2767 | 39.55 | 2 | 76.6 | 0.6 | 18.1 | 2.4 |
| −1 1 14 | 2.1544 | 41.90 | 2 | 656.0 | 39.2 | 109.8 | 78.8 |
| 1 1 15 | 2.1536 | 41.91 | 2 | 656.4 | 39.2 | 109.9 | 78.9 |
| 1 1 −14 | 2.1534 | 41.92 | 2 | 654.0 | 38.9 | 109.4 | 78.2 |
| 1 −1 15 | 2.1526 | 41.94 | 2 | 654.2 | 38.9 | 109.4 | 78.1 |
| 0 2 0 | 2.1519 | 41.95 | 2 | 614.5 | 34.3 | 87.5 | 49.9 |
| 0 2 2 | 2.1421 | 42.15 | 2 | 56.3 | 0.3 | 17.9 | 2.1 |
| 0 0 21 | 2.1227 | 42.55 | 2 | 89.5 | 0.7 | 19.4 | 2.4 |
| 2 0 1 | 2.1159 | 42.70 | 2 | 677.0 | 40.0 | 103.0 | 67.1 |
| 0 2 7 | 2.0391 | 44.39 | 2 | 83.3 | 0.6 | 19.4 | 2.2 |
| 0 2 −7 | 2.0382 | 44.41 | 2 | 80.7 | 0.5 | 19.0 | 2.1 |
| 0 0 22 | 2.0262 | 44.69 | 2 | 166.6 | 2.2 | 34.6 | 7.0 |
| 2 0 −6 | 2.0083 | 45.11 | 2 | 99.0 | 0.8 | 26.0 | 3.9 |
| 0 2 8 | 2.0078 | 45.12 | 2 | 78.9 | 0.5 | 21.6 | 2.7 |
| 2 0 8 | 2.0077 | 45.12 | 2 | 101.0 | 0.8 | 26.4 | 4.0 |
| 0 2 −8 | 2.0069 | 45.14 | 2 | 82.8 | 0.5 | 22.0 | 2.8 |
| 0 1 −20 | 1.9787 | 45.82 | 2 | 133.3 | 1.3 | 28.9 | 4.7 |
| 1 0 −20 | 1.9345 | 46.93 | 2 | 114.0 | 0.9 | 21.8 | 2.5 |
| 1 0 21 | 1.9337 | 46.95 | 2 | 120.8 | 1.0 | 22.7 | 2.8 |
| 1 2 2 | 1.9142 | 47.46 | 2 | 147.6 | 1.5 | 35.5 | 6.6 |
| −1 2 1 | 1.9142 | 47.46 | 2 | 147.9 | 1.5 | 35.3 | 6.6 |
| 1 2 −2 | 1.9071 | 47.65 | 2 | 90.0 | 0.6 | 21.9 | 2.5 |
| 1 −2 3 | 1.9069 | 47.65 | 2 | 90.1 | 0.6 | 21.9 | 2.5 |
| 0 1 21 | 1.9043 | 47.72 | 2 | 180.7 | 2.2 | 18.9 | 1.9 |
| 0 1 −21 | 1.9032 | 47.75 | 2 | 183.1 | 2.3 | 18.6 | 1.8 |
| −2 1 1 | 1.8921 | 48.05 | 2 | 77.7 | 0.4 | 20.4 | 2.2 |
| 2 1 3 | 1.8920 | 48.05 | 2 | 81.6 | 0.4 | 21.2 | 2.3 |
| −1 2 5 | 1.8669 | 48.74 | 2 | 92.4 | 0.6 | 21.4 | 2.3 |
| 1 2 6 | 1.8668 | 48.74 | 2 | 89.7 | 0.5 | 20.7 | 2.1 |
| 1 2 −5 | 1.8665 | 48.75 | 2 | 143.1 | 1.3 | 34.0 | 5.8 |
| 1 −2 6 | 1.8662 | 48.76 | 2 | 139.8 | 1.3 | 33.3 | 5.6 |
| 1 0 −21 | 1.8623 | 48.87 | 2 | 469.5 | 14.2 | 65.0 | 21.1 |
| 1 0 22 | 1.8615 | 48.89 | 2 | 465.7 | 13.9 | 64.1 | 20.5 |
| −2 1 4 | 1.8575 | 49.00 | 2 | 82.0 | 0.4 | 21.2 | 2.2 |
| 2 1 6 | 1.8572 | 49.01 | 2 | 78.2 | 0.4 | 20.3 | 2.0 |
| −1 2 6 | 1.8476 | 49.28 | 2 | 167.4 | 1.8 | 29.4 | 4.3 |
| 1 2 7 | 1.8475 | 49.28 | 2 | 164.3 | 1.7 | 29.0 | 4.1 |
| 1 2 −6 | 1.8471 | 49.29 | 2 | 168.6 | 1.8 | 28.4 | 4.0 |
| 1 −2 7 | 1.8468 | 49.30 | 2 | 168.0 | 1.8 | 28.5 | 4.0 |
| −2 1 5 | 1.8400 | 49.50 | 2 | 104.9 | 0.7 | 22.2 | 2.4 |
| 2 1 −5 | 1.8398 | 49.50 | 2 | 110.5 | 0.8 | 26.8 | 3.5 |
| 2 1 7 | 1.8397 | 49.51 | 2 | 117.5 | 0.9 | 24.3 | 2.9 |
| 2 −1 7 | 1.8394 | 49.52 | 2 | 122.5 | 0.9 | 28.7 | 4.0 |
| 0 1 22 | 1.8337 | 49.68 | 2 | 412.9 | 10.6 | 64.7 | 20.4 |
| 0 1 −22 | 1.8328 | 49.71 | 2 | 407.6 | 10.3 | 63.2 | 19.4 |
| −1 2 7 | 1.8259 | 49.91 | 2 | 403.7 | 10.0 | 52.7 | 13.4 |
| 1 2 8 | 1.8257 | 49.91 | 2 | 407.4 | 10.2 | 53.7 | 13.9 |
| 1 2 −7 | 1.8253 | 49.92 | 2 | 395.1 | 9.6 | 50.2 | 12.2 |
| 1 −2 8 | 1.8250 | 49.93 | 2 | 399.2 | 9.8 | 51.1 | 12.6 |
| −2 1 6 | 1.8200 | 50.08 | 2 | 443.0 | 11.9 | 67.4 | 21.8 |
| 2 1 −6 | 1.8198 | 50.08 | 2 | 447.5 | 12.2 | 69.2 | 23.0 |
| 2 1 8 | 1.8196 | 50.09 | 2 | 435.3 | 11.5 | 66.0 | 20.9 |
| 2 −1 8 | 1.8193 | 50.10 | 2 | 439.4 | 11.7 | 67.5 | 21.9 |
| 0 2 14 | 1.7835 | 51.18 | 2 | 222.0 | 2.9 | 21.2 | 2.1 |
| 0 2 −14 | 1.7823 | 51.21 | 2 | 225.4 | 2.9 | 21.6 | 2.2 |
| −2 1 8 | 1.7735 | 51.49 | 2 | 105.6 | 0.6 | 26.4 | 3.2 |
| 2 1 10 | 1.7730 | 51.50 | 2 | 111.9 | 0.7 | 27.5 | 3.5 |
| 0 1 23 | 1.7677 | 51.67 | 2 | 110.2 | 0.7 | 25.6 | 3.0 |
| 0 1 −23 | 1.7668 | 51.70 | 2 | 112.9 | 0.7 | 24.0 | 2.6 |
| 2 0 −13 | 1.7627 | 51.82 | 2 | 236.8 | 3.2 | 23.6 | 2.5 |
| 2 0 15 | 1.7619 | 51.85 | 2 | 232.7 | 3.0 | 22.9 | 2.4 |
| 0 2 15 | 1.7435 | 52.44 | 2 | 194.1 | 2.1 | 18.1 | 1.5 |
| −1 1 21 | 1.7095 | 53.56 | 2 | 50.4 | 0.1 | 26.2 | 3.0 |
| 1 1 22 | 1.7089 | 53.58 | 2 | 51.8 | 0.1 | 26.4 | 3.0 |
| 1 1 −21 | 1.7088 | 53.59 | 2 | 46.8 | 0.1 | 25.7 | 2.8 |
| 1 −1 22 | 1.7082 | 53.61 | 2 | 46.9 | 0.1 | 25.6 | 2.8 |
| 2 1 −12 | 1.6613 | 55.25 | 2 | 105.3 | 0.5 | 29.3 | 3.5 |
| 2 −1 14 | 1.6606 | 55.27 | 2 | 106.1 | 0.5 | 29.6 | 3.6 |
| −2 1 15 | 1.5696 | 58.78 | 2 | 98.8 | 0.4 | 28.3 | 3.0 |
| 2 1 17 | 1.5690 | 58.81 | 2 | 96.8 | 0.4 | 27.9 | 2.9 |
| 0 0 29 | 1.5371 | 60.15 | 2 | 520.3 | 10.9 | 88.8 | 28.3 |
| 0 2 21 | 1.5117 | 61.27 | 2 | 102.4 | 0.4 | 26.4 | 2.4 |
| 0 2 −21 | 1.5107 | 61.31 | 2 | 104.1 | 0.4 | 27.0 | 2.5 |
| 2 2 1 | 1.5088 | 61.40 | 2 | 482.4 | 8.9 | 80.8 | 22.7 |
| 2 −2 1 | 1.5087 | 61.40 | 2 | 482.8 | 8.9 | 80.7 | 22.6 |
| 0 2 22 | 1.4757 | 62.93 | 2 | 109.6 | 0.4 | 24.9 | 2.1 |
| 2 0 −21 | 1.4638 | 63.50 | 2 | 129.2 | 0.6 | 32.3 | 3.5 |
| 2 0 23 | 1.4631 | 63.54 | 2 | 128.3 | 0.6 | 32.0 | 3.4 |
| 2 1 −19 | 1.4456 | 64.40 | 2 | 106.0 | 0.4 | 26.7 | 2.3 |
| 2 −1 21 | 1.4449 | 64.43 | 2 | 100.3 | 0.3 | 25.5 | 2.1 |
| −1 2 21 | 1.4086 | 66.30 | 2 | 335.2 | 3.6 | 47.9 | 7.1 |
| 1 2 22 | 1.4083 | 66.32 | 2 | 332.3 | 3.6 | 47.2 | 6.9 |
| 1 2 −21 | 1.4078 | 66.35 | 2 | 339.1 | 3.7 | 50.0 | 7.8 |
| 1 −2 22 | 1.4074 | 66.37 | 2 | 336.4 | 3.7 | 49.1 | 7.5 |
| 0 3 7 | 1.3997 | 66.78 | 2 | 297.5 | 2.8 | 47.1 | 6.8 |
| 0 3 −7 | 1.3993 | 66.80 | 2 | 303.4 | 2.9 | 49.2 | 7.5 |
| −2 1 21 | 1.3861 | 67.53 | 2 | 327.9 | 3.4 | 56.9 | 9.8 |
| 2 1 −21 | 1.3857 | 67.55 | 2 | 323.6 | 3.3 | 55.6 | 9.4 |
| 2 1 23 | 1.3854 | 67.56 | 2 | 334.6 | 3.5 | 58.5 | 10.4 |
| 2 −1 23 | 1.3850 | 67.58 | 2 | 330.5 | 3.4 | 57.0 | 9.9 |
| 0 3 9 | 1.3782 | 67.96 | 2 | 109.3 | 0.4 | 26.6 | 2.1 |
| 3 0 −6 | 1.3727 | 68.27 | 2 | 346.8 | 3.7 | 54.7 | 9.0 |
| 3 0 9 | 1.3723 | 68.29 | 2 | 356.8 | 3.9 | 57.4 | 9.8 |
| −1 2 23 | 1.3493 | 69.62 | 2 | 93.3 | 0.3 | 27.3 | 2.2 |
| 1 2 24 | 1.3490 | 69.64 | 2 | 95.5 | 0.3 | 27.9 | 2.3 |

### Limits

As a test, six supercells were drawn from the harmonic phonons' own distribution of displacements, with zero-point motion. This is the rms force that the harmonic constants miss in them, as a share of the whole, at the first of 100, 300 and 600 K where it passes 40%. A large share need not shift an element's mean frequency much.

| T (K) | All atoms of S2 | H | Zn | I |
| --- | --- | --- | --- | --- |
| 600 | 43% | 47% | 46% | 38% |

Texture, absorption, anomalous scattering and diffuse scattering are left out. With the force constants interpolated between the supercell's own wave vectors, S2 has imaginary modes down to 0.16i THz, which are left out of any sum that meets them. At q = (−1/5, 0, −1/5) in the conventional cell's reciprocal axes, interpolation gives 0.16i THz, and a supercell that holds that wave vector gives 0.43 THz. So that mode is an artefact of the interpolation. In S2 43% of the rms force at 600 K isn't harmonic, so its values at that temperature and above are rough. No separate long-range electric term is added to the phonons, so the splitting of longitudinal from transverse optical modes is missing at Γ and rough near it. Ordinary hydrogen gives neutrons a large incoherent background, and the deuteride's strengths would differ.

## Local structure and the atoms' vibrations of polymorph S2

The phonons here are calculated in the learned interatomic potential that was used for the structure search.

Total scattering and X-ray absorption fine structure see distances between atoms, blurred by vibration. Neighbours tend to move together, so the blur is less than their separate motions would give. For two atoms joined by the unit vector d, the mean square relative displacement is σ² = d·U₁·d + d·U₂·d − 2⟨(d·u₁)(d·u₂)⟩, where U is an atom's own mean square displacement and the last term is summed over all the phonons with their phases.

### Polymorph S2

The phonons are the learned potential's, from a supercell of 480 atoms and a mesh of 20×20×2 wave vectors. Distances are those of its static structure, with no thermal expansion.

#### Near contacts

Each row is a set of contacts that symmetry makes equal, in the first shell of its two elements. Two elements are listed if their shortest distance is within 1.25 times the larger of their nearest-neighbour distances. A shell ends at the widest gap in their distances that begins within 1.35 times the shortest. σ² is in Å². The last column is the share of the two atoms' separate motion at 300 K that their moving together removes.

| Pair | Length (Å) | In the primitive cell | σ² at 20 K | σ² at 100 K | σ² at 200 K | σ² at 300 K | σ² at 450 K | σ² at 600 K | Correlation |
| --- | --- | --- | --- | --- | --- | --- | --- | --- | --- |
| Zn–H | 1.633 | 1 | 0.0106 | 0.0107 | 0.0109 | 0.0111 | 0.0115 | 0.0121 | 72% |
| Zn–H | 1.634 | 1 | 0.0107 | 0.0107 | 0.0109 | 0.0111 | 0.0115 | 0.0122 | 73% |
| Zn–H | 1.674 | 1 | 0.0123 | 0.0124 | 0.0126 | 0.0128 | 0.0134 | 0.0144 | 78% |
| Zn–H | 1.674 | 1 | 0.0123 | 0.0124 | 0.0126 | 0.0128 | 0.0134 | 0.0144 | 78% |
| Zn–I | 2.610 | 2 | 0.0023 | 0.0027 | 0.0042 | 0.0060 | 0.0087 | 0.0114 | 85% |
| Zn–I | 2.611 | 2 | 0.0023 | 0.0028 | 0.0043 | 0.0060 | 0.0088 | 0.0116 | 85% |
| Zn–I | 2.621 | 2 | 0.0023 | 0.0028 | 0.0043 | 0.0061 | 0.0089 | 0.0118 | 86% |
| Zn–I | 2.621 | 2 | 0.0023 | 0.0028 | 0.0043 | 0.0061 | 0.0089 | 0.0118 | 86% |
| Zn–I | 2.621 | 2 | 0.0023 | 0.0028 | 0.0043 | 0.0061 | 0.0089 | 0.0118 | 86% |
| Zn–I | 2.622 | 2 | 0.0023 | 0.0028 | 0.0044 | 0.0062 | 0.0090 | 0.0119 | 86% |
| Zn–I | 2.622 | 2 | 0.0023 | 0.0028 | 0.0044 | 0.0062 | 0.0090 | 0.0119 | 86% |
| Zn–I | 2.622 | 2 | 0.0023 | 0.0028 | 0.0044 | 0.0062 | 0.0090 | 0.0119 | 86% |
| Zn–I | 2.630 | 2 | 0.0024 | 0.0029 | 0.0045 | 0.0064 | 0.0094 | 0.0124 | 87% |
| Zn–I | 2.631 | 2 | 0.0024 | 0.0029 | 0.0046 | 0.0065 | 0.0094 | 0.0125 | 88% |
| Zn–I | 2.631 | 1 | 0.0024 | 0.0029 | 0.0046 | 0.0065 | 0.0095 | 0.0125 | 88% |
| Zn–I | 2.631 | 1 | 0.0024 | 0.0029 | 0.0046 | 0.0065 | 0.0095 | 0.0125 | 88% |
| Zn–I | 2.632 | 2 | 0.0024 | 0.0029 | 0.0046 | 0.0065 | 0.0095 | 0.0126 | 88% |
| Zn–I | 2.632 | 2 | 0.0024 | 0.0029 | 0.0046 | 0.0065 | 0.0095 | 0.0126 | 88% |
| Zn–I | 2.633 | 1 | 0.0024 | 0.0029 | 0.0046 | 0.0065 | 0.0096 | 0.0126 | 88% |
| Zn–I | 2.633 | 1 | 0.0024 | 0.0029 | 0.0046 | 0.0065 | 0.0096 | 0.0126 | 87% |

Where a shell is narrow, a measurement sees its thermal σ² and the static variance of its lengths added together. By kind, and split at any gap of over 0.2 Å, these are:

| Pair | Contacts in the primitive cell | Mean length (Å) | Static variance (Å²) | Thermal σ² at 20 K (Å²) | At 300 K | Range of lengths (Å) | Range of σ² at 300 K |
| --- | --- | --- | --- | --- | --- | --- | --- |
| Zn–H | 4 | 1.654 | 0.0004 | 0.0115 | 0.0119 | 1.633 to 1.674 | 0.0111 to 0.0128 |
| Zn–I | 28 | 2.624 | 0.0001 | 0.0023 | 0.0063 | 2.610 to 2.633 | 0.0060 to 0.0065 |

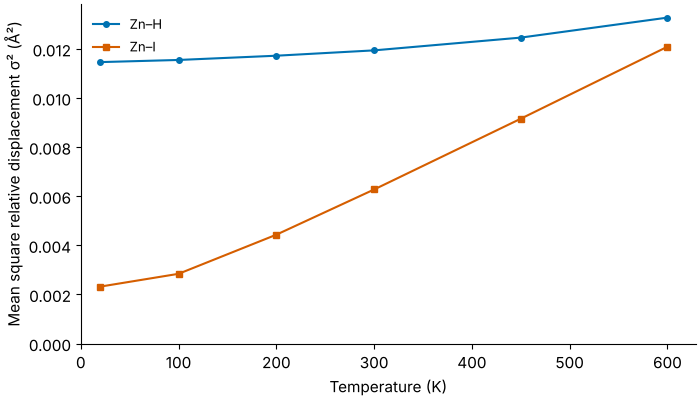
The mean σ² of each kind of near contact in S2. A stiff bond has a small value that rises slowly.

#### Pair distribution

Every pair within 13.5 Å adds a Gaussian of variance σ² at its distance. With ρᵢⱼ(r) the pairs of two elements per Å and per atom, each counted from both of its atoms, ρ the atoms per Å³ and w an element's weight, G(r) = Σ wᵢ·wⱼ·ρᵢⱼ(r)/(⟨w⟩²·r) − 4πr·ρ. Here ρ = 1/32.440. For X-rays w is taken as the atomic number, and for neutrons it is the natural element's scattering length in pymatgen's table. That length is negative for H, whose pairs with the other elements give negative peaks. At 300 K, in 1/Å²:

| r (Å) | X-rays | neutrons |
| --- | --- | --- |
| 1.20 | −0.46 | −0.47 |
| 1.30 | −0.50 | −0.51 |
| 1.40 | −0.54 | −0.60 |
| 1.50 | −0.58 | −0.88 |
| 1.60 | −0.61 | −1.28 |
| 1.70 | −0.65 | −1.29 |
| 1.80 | −0.69 | −0.97 |
| 1.90 | −0.74 | −0.79 |
| 2.00 | −0.77 | −0.78 |
| 2.10 | −0.81 | −0.81 |
| 2.20 | −0.85 | −0.85 |
| 2.30 | −0.89 | −0.88 |
| 2.40 | −0.84 | −0.81 |
| 2.50 | 0.35 | 0.92 |
| 2.60 | 3.10 | 4.96 |
| 2.70 | 1.65 | 2.94 |
| 2.80 | −0.62 | −0.31 |
| 2.90 | −1.05 | −1.02 |
| 3.00 | −1.15 | −1.23 |
| 3.10 | −1.19 | −1.35 |
| 3.20 | −1.23 | −1.46 |
| 3.30 | −1.27 | −1.57 |
| 3.40 | −1.30 | −1.67 |
| 3.50 | −1.33 | −1.73 |
| 3.60 | −1.34 | −1.72 |
| 3.70 | −1.25 | −1.58 |
| 3.80 | −0.89 | −1.17 |
| 3.90 | 0.01 | −0.25 |
| 4.00 | 1.59 | 1.31 |
| 4.10 | 3.39 | 3.05 |
| 4.20 | 4.43 | 3.93 |
| 4.30 | 4.06 | 3.38 |
| 4.40 | 2.51 | 1.83 |
| 4.50 | 0.76 | 0.34 |
| 4.60 | −0.21 | −0.25 |
| 4.70 | −0.25 | 0.11 |
| 4.80 | 0.17 | 0.89 |
| 4.90 | 0.50 | 1.44 |
| 5.00 | 0.44 | 1.40 |
| 5.10 | −0.02 | 0.74 |
| 5.20 | −0.67 | −0.20 |
| 5.30 | −1.23 | −1.03 |
| 5.40 | −1.55 | −1.53 |
| 5.50 | −1.61 | −1.71 |
| 5.60 | −1.45 | −1.61 |
| 5.70 | −1.12 | −1.29 |
| 5.80 | −0.75 | −0.89 |
| 5.90 | −0.49 | −0.59 |
| 6.00 | −0.44 | −0.53 |
| 6.10 | −0.52 | −0.60 |
| 6.20 | −0.53 | −0.51 |
| 6.30 | −0.32 | −0.08 |
| 6.40 | −0.03 | 0.46 |
| 6.50 | 0.02 | 0.62 |
| 6.60 | −0.33 | 0.16 |
| 6.70 | −0.90 | −0.64 |
| 6.80 | −1.29 | −1.28 |
| 6.90 | −1.20 | −1.41 |
| 7.00 | −0.47 | −0.93 |
| 7.10 | 0.77 | 0.04 |
| 7.20 | 2.09 | 1.15 |
| 7.30 | 2.95 | 1.96 |
| 7.40 | 3.00 | 2.20 |
| 7.50 | 2.32 | 1.91 |
| 7.60 | 1.31 | 1.31 |
| 7.70 | 0.35 | 0.65 |
| 7.80 | −0.39 | 0.01 |
| 7.90 | −0.88 | −0.54 |
| 8.00 | −1.14 | −0.92 |

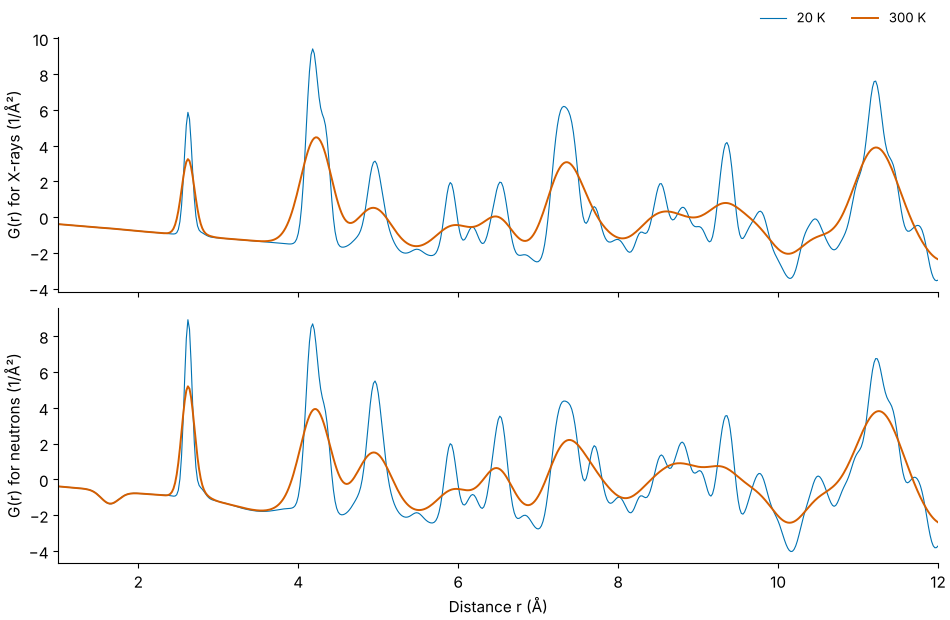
The reduced pair distribution function of S2 at 20 and 300 K, weighted for X-rays and for neutrons. The peaks' widths come from harmonic vibration alone, with no instrument's blur.

#### Kinetic energies and isotopes

An atom's kinetic energy K is half of its share of every mode's energy, and its mean force constant is its mass times its mean square angular frequency. K exceeds the classical 3kT/2 by an amount that, when hot, goes as the force constant over the mass, so among one element's sites the stiffest draws the heavy isotopes most. Modes too soft to count elsewhere are given their classical energy here. For a nominal isotope one unit heavier than the element's mean mass m, whether or not it has one, ln β = (K/kT − 3/2)/(m + 1), to first order in the mass. For the first site below at 300 K that is (107.311/25.852 − 1.5)/(1.01 + 1) = 1320.20×10⁻³. Between two phases at equilibrium the difference of their 1000 ln β is the vibrational part of the fractionation, per thousand. In the heaviest elements the nucleus's size matters more.

| Element | Atoms | Nearest neighbour (Å) | K at 20 K (meV) | K at 300 K | K at 600 K | Force constant (N/m) | 1000 ln β at 300 K | At 600 K |
| --- | --- | --- | --- | --- | --- | --- | --- | --- |
| H | 1 | 1.634 | 103.068 | 107.311 | 124.294 | 90 | 1320.20 | 450.17 |
| H | 1 | 1.633 | 103.122 | 107.368 | 124.342 | 90 | 1321.30 | 450.64 |
| Zn | 1 | 2.622 | 12.971 | 40.450 | 78.399 | 88 | 0.97 | 0.25 |
| Zn | 1 | 2.621 | 12.967 | 40.449 | 78.399 | 88 | 0.97 | 0.25 |
| Zn | 1 | 2.622 | 12.972 | 40.450 | 78.399 | 88 | 0.97 | 0.25 |
| Zn | 1 | 1.634 | 12.927 | 40.868 | 78.717 | 129 | 1.22 | 0.34 |
| Zn | 1 | 1.633 | 12.903 | 40.863 | 78.715 | 128 | 1.22 | 0.34 |
| Zn | 1 | 2.621 | 12.970 | 40.450 | 78.399 | 88 | 0.97 | 0.25 |
| Zn | 1 | 2.622 | 12.952 | 40.445 | 78.397 | 87 | 0.97 | 0.25 |
| Zn | 1 | 2.621 | 12.968 | 40.449 | 78.399 | 88 | 0.97 | 0.25 |
| I | 1 | 2.622 | 7.845 | 39.461 | 77.899 | 69 | 0.21 | 0.05 |
| I | 1 | 2.632 | 7.823 | 39.443 | 77.891 | 67 | 0.20 | 0.05 |
| I | 1 | 2.630 | 7.908 | 39.457 | 77.898 | 69 | 0.21 | 0.05 |
| I | 1 | 2.610 | 8.006 | 39.517 | 77.929 | 75 | 0.22 | 0.06 |
| I | 1 | 2.621 | 7.927 | 39.474 | 77.906 | 71 | 0.21 | 0.05 |
| I | 1 | 2.631 | 7.904 | 39.456 | 77.897 | 69 | 0.21 | 0.05 |
| I | 1 | 2.622 | 7.849 | 39.462 | 77.900 | 69 | 0.21 | 0.05 |
| I | 1 | 2.631 | 7.821 | 39.443 | 77.890 | 67 | 0.20 | 0.05 |
| I | 1 | 2.622 | 7.846 | 39.462 | 77.900 | 69 | 0.21 | 0.05 |
| I | 1 | 2.631 | 7.832 | 39.445 | 77.891 | 68 | 0.20 | 0.05 |
| I | 1 | 2.621 | 7.925 | 39.474 | 77.906 | 71 | 0.21 | 0.05 |
| I | 1 | 2.621 | 7.928 | 39.475 | 77.907 | 71 | 0.21 | 0.05 |
| I | 1 | 2.611 | 7.949 | 39.506 | 77.924 | 74 | 0.22 | 0.06 |
| I | 1 | 2.632 | 7.818 | 39.442 | 77.890 | 67 | 0.20 | 0.05 |

### Limits

As a test, six supercells were drawn from the harmonic phonons' own distribution of displacements, with zero-point motion. This is the rms force that the harmonic constants miss in them, as a share of the whole, at the first of 100, 300 and 600 K where it passes 40%. A large share need not shift an element's mean frequency much.

| T (K) | All atoms of S2 | H | Zn | I |
| --- | --- | --- | --- | --- |
| 600 | 43% | 47% | 46% | 38% |

The motion is harmonic, so the peaks are symmetric. These values have no error bar of their own. With the force constants interpolated between the supercell's own wave vectors, S2 has imaginary modes down to 0.16i THz, which are left out of any sum that meets them. At q = (−1/5, 0, −1/5) in the conventional cell's reciprocal axes, interpolation gives 0.16i THz, and a supercell that holds that wave vector gives 0.43 THz. So that mode is an artefact of the interpolation. In S2 43% of the rms force at 600 K isn't harmonic, so its values at that temperature and above are rough. No separate long-range electric term is added to the phonons, so the splitting of longitudinal from transverse optical modes is missing at Γ and rough near it. Hydrogen's ln β is rough, since it is first order in a mass that doubles.
